# Simulated properties of KAsPo3, polymorph S4

The nominal charges in KAsPo3 are K +1, As +5 and Po -2. A structure search gave the polymorphs and their orderings their names. PET-MAD and PET-OMat are open learned potentials, and are named wherever they're used. These logs supplement a report on the compound, whose other calculations supply the inputs that aren't derived here.

S4, an ordered state, as partly relaxed in r²SCAN+rVV10 with no U, in fractional coordinates:
P1; a 6.548, b 9.540, c 17.942, α 96.3, β 91.1, γ 95.1
K 0.792 0.813 0.128
K 0.836 0.760 0.573
K 0.166 0.166 0.438
K 0.224 0.119 0.881
K 0.460 0.507 0.777
K 0.550 0.427 0.232
Po 0.647 0.021 0.435
Po 0.072 0.576 0.244
Po 0.750 0.096 0.262
Po 0.506 0.554 0.425
Po 0.244 0.039 0.241
Po 0.002 0.519 0.419
Po 0.942 0.355 0.765
Po 0.356 0.910 0.571
Po 0.010 0.414 0.589
Po 0.759 0.897 0.767
Po 0.507 0.378 0.585
Po 0.250 0.836 0.747
Po 0.264 0.687 0.098
Po 0.744 0.239 0.918
Po 0.226 0.753 0.919
Po 0.287 0.206 0.083
Po 0.722 0.724 0.929
Po 0.781 0.181 0.092
As 0.554 0.784 0.340
As 0.189 0.822 0.333
As 0.819 0.111 0.674
As 0.453 0.147 0.667
As 0.314 0.445 0.005
As 0.689 0.485 0.008
K has 7 to 9 Po at 3.42–4.17 Å; As has 2 Po at 2.70–2.81 Å; As–As contacts of 2.45–2.46 Å; Po–Po contacts of 3.18–3.24 Å.
By those neighbours, the K polyhedra share corners and edges with one another and form a three-dimensional network; no two As share an anion. All the bonds between cations and anions together form a three-dimensional network.

A calculation below may use another cell or other axes, or relax the structure again.

## Powder patterns and thermal motion of polymorph S4

DFT here is VASP in r²SCAN+rVV10.

The potential here is PET-MAD (pet-mad-s v1.6.0), an open one that learned r²SCAN and covers these elements. It has no spin–orbit coupling, and no bar covers that. Po is given a mass of 208.98, and the heat and damage of radioactive decay are left out.

A powder pattern is how a laboratory would recognise the phase. The lines' places follow from the cell by Bragg's law, λ = 2d sin θ, and their strengths from the structure factor F = Σ f·exp(−2π² g·U·g)·exp(2πi g·r), summed over the atoms. Here g is the reciprocal vector of length 1/d, r an atom's place, U its tensor of mean square displacements, and f its scattering strength. For X-rays f starts at the atomic number and falls with sin θ/λ, and for neutrons it's a fixed length, which doesn't grow with the atomic number. Both come from standard tables for neutral, natural atoms. The wavelength is set to λ = 1.5406 Å (copper Kα₁) throughout.

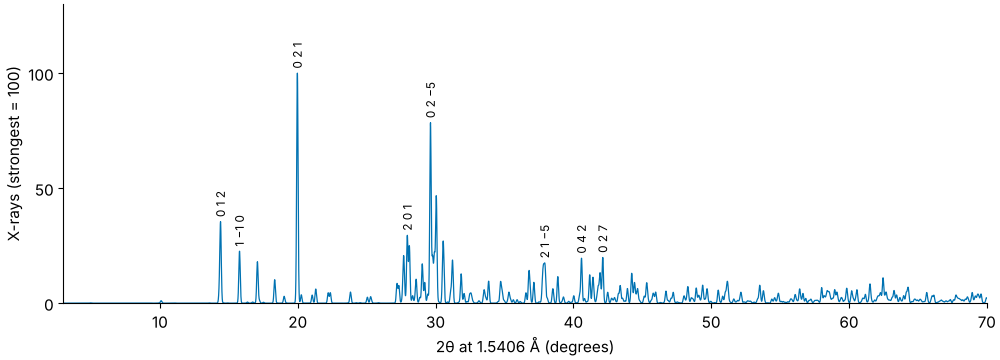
The calculated powder pattern of S4, for X-rays. Lines are given a full width of 0.12°, and some strong peaks are labelled, in the conventional cell of S4, by the reflection that adds the most at their top.

### Polymorph S4

DFT's static cell, in P1, has a = 6.548, b = 9.540 and c = 17.942 Å, with α = 96.3°, β = 91.1° and γ = 95.1°. No thermal expansion could be calculated for it, so that cell is used, and a warm sample's lines would shift.

Its harmonic phonons in PET-MAD aren't all real as interpolated, so no thermal factors are applied, and the lines at high angles are too strong.

#### The strongest X-ray line, worked through

For 0 2 1, d = 4.4416 Å, so 2θ = 19.97° and sin θ/λ = 0.1126 per Å. Each element's sum is over its atoms in the calculated cell of 30, and holds their phases.

| Element | f (electrons) | Sum, real part | Imaginary part |
| --- | --- | --- | --- |
| K | 16.36 | 2.830 | −1.214 |
| As | 29.95 | 5.370 | −2.293 |
| Po | 78.33 | −15.413 | 6.523 |

Adding f times each sum gives |F| = 1085.6 electrons. The line's strength is |F|² times the number of equivalent reflections, 2, times the Lorentz and polarisation factor (1 + cos²2θ)/(sin²θ·cos θ) = 63.6.

#### Lines

From 2θ = 3.1° to 70°, 224 distinct reflections reach 1% of the strongest for X-rays. These are the 150 strongest. Reflections that overlap are listed apart.

| h k l | d (Å) | 2θ (°) | Equivalents | X-ray F (electrons) | X-ray strength (strongest = 100) |
| --- | --- | --- | --- | --- | --- |
| 1 0 −1 | 6.1821 | 14.32 | 2 | 167.3 | 4.7 |
| 0 1 2 | 6.1457 | 14.40 | 2 | 454.6 | 34.3 |
| 1 −1 0 | 5.6126 | 15.78 | 2 | 405.4 | 22.6 |
| 1 0 2 | 5.1886 | 17.08 | 2 | 392.1 | 18.0 |
| 1 1 1 | 4.8366 | 18.33 | 2 | 316.5 | 10.1 |
| −1 1 2 | 4.6637 | 19.01 | 2 | 177.9 | 3.0 |
| 0 2 1 | 4.4416 | 19.97 | 2 | 1085.6 | 100.0 |
| 0 2 −2 | 4.3800 | 20.26 | 2 | 210.3 | 3.6 |
| 0 1 −4 | 4.2169 | 21.05 | 2 | 214.8 | 3.5 |
| 1 −1 3 | 4.1666 | 21.31 | 2 | 287.9 | 6.2 |
| −1 1 3 | 3.9989 | 22.21 | 2 | 248.3 | 4.2 |
| 1 −2 1 | 3.9720 | 22.36 | 2 | 259.5 | 4.5 |
| 1 0 −4 | 3.7311 | 23.83 | 2 | 277.5 | 4.5 |
| −1 2 2 | 3.5512 | 25.06 | 2 | 220.3 | 2.6 |
| 1 2 1 | 3.5192 | 25.29 | 2 | 216.4 | 2.4 |
| 1 2 −3 | 3.2757 | 27.20 | 2 | 431.5 | 8.3 |
| 2 0 0 | 3.2595 | 27.34 | 2 | 411.8 | 7.5 |
| 2 0 −1 | 3.2234 | 27.65 | 2 | 439.8 | 8.3 |
| 0 1 5 | 3.2179 | 27.70 | 2 | 579.9 | 14.4 |
| 2 0 1 | 3.1896 | 27.95 | 2 | 834.3 | 29.2 |
| 2 −1 0 | 3.1729 | 28.10 | 2 | 770.2 | 24.6 |
| 0 3 0 | 3.1471 | 28.34 | 2 | 281.6 | 3.2 |
| −2 1 1 | 3.1191 | 28.60 | 2 | 501.1 | 10.0 |
| 2 0 −2 | 3.0911 | 28.86 | 2 | 244.3 | 2.3 |
| 0 2 4 | 3.0728 | 29.04 | 2 | 655.8 | 16.6 |
| 1 1 −5 | 3.0543 | 29.22 | 2 | 483.9 | 8.9 |
| 2 0 2 | 3.0322 | 29.43 | 2 | 322.5 | 3.9 |
| 0 2 −5 | 3.0123 | 29.63 | 2 | 1454.7 | 78.4 |
| 2 −1 2 | 2.9974 | 29.78 | 2 | 519.3 | 9.9 |
| 2 1 0 | 2.9968 | 29.79 | 2 | 507.2 | 9.4 |
| 1 2 3 | 2.9843 | 29.92 | 2 | 744.4 | 20.1 |
| 0 0 6 | 2.9709 | 30.05 | 2 | 1134.4 | 46.3 |
| 2 1 1 | 2.9253 | 30.53 | 2 | 729.8 | 18.5 |
| 0 3 −3 | 2.9200 | 30.59 | 2 | 607.9 | 12.8 |
| 1 −3 2 | 2.8737 | 31.10 | 2 | 357.5 | 4.3 |
| −1 3 1 | 2.8616 | 31.23 | 2 | 746.9 | 18.5 |
| 2 −2 0 | 2.8063 | 31.86 | 2 | 597.6 | 11.3 |
| −2 1 3 | 2.7887 | 32.07 | 2 | 252.0 | 2.0 |
| 2 1 2 | 2.7879 | 32.08 | 2 | 239.8 | 1.8 |
| −2 2 1 | 2.7548 | 32.47 | 2 | 334.7 | 3.4 |
| 2 1 −3 | 2.7462 | 32.58 | 2 | 350.8 | 3.7 |
| 1 0 6 | 2.6735 | 33.49 | 2 | 285.8 | 2.3 |
| 2 0 −4 | 2.6690 | 33.55 | 2 | 340.6 | 3.3 |
| −2 2 2 | 2.6458 | 33.85 | 2 | 586.1 | 9.6 |
| −1 1 6 | 2.5822 | 34.71 | 2 | 559.8 | 8.3 |
| 2 2 0 | 2.5733 | 34.84 | 2 | 327.4 | 2.8 |
| 1 3 2 | 2.5389 | 35.32 | 2 | 425.1 | 4.6 |
| 1 3 −4 | 2.4559 | 36.56 | 2 | 438.3 | 4.5 |
| 2 0 −5 | 2.4421 | 36.77 | 2 | 710.7 | 11.7 |
| 2 2 −3 | 2.4379 | 36.84 | 2 | 447.7 | 4.6 |
| 2 −2 4 | 2.4200 | 37.12 | 2 | 458.1 | 4.8 |
| 2 2 2 | 2.4183 | 37.15 | 2 | 450.2 | 4.6 |
| 2 −1 5 | 2.3805 | 37.76 | 2 | 529.7 | 6.1 |
| 1 −3 5 | 2.3789 | 37.79 | 2 | 409.7 | 3.7 |
| 2 −3 1 | 2.3754 | 37.84 | 2 | 283.4 | 1.7 |
| 0 4 −1 | 2.3749 | 37.85 | 2 | 632.7 | 8.7 |
| 2 0 5 | 2.3707 | 37.92 | 2 | 427.7 | 4.0 |
| 2 1 −5 | 2.3687 | 37.96 | 2 | 725.7 | 11.4 |
| −2 3 1 | 2.3364 | 38.50 | 2 | 487.4 | 5.0 |
| 2 −3 2 | 2.3332 | 38.56 | 2 | 314.9 | 2.1 |
| 2 2 −4 | 2.3150 | 38.87 | 2 | 750.3 | 11.6 |
| 2 2 3 | 2.2916 | 39.28 | 2 | 337.3 | 2.3 |
| 2 −2 5 | 2.2505 | 40.03 | 2 | 407.7 | 3.2 |
| 1 −2 7 | 2.2277 | 40.46 | 2 | 318.5 | 1.9 |
| 0 4 2 | 2.2208 | 40.59 | 2 | 1021.7 | 19.5 |
| 0 4 −4 | 2.1900 | 41.19 | 2 | 824.5 | 12.3 |
| 2 1 −6 | 2.1796 | 41.39 | 2 | 405.0 | 2.9 |
| 2 −1 6 | 2.1782 | 41.42 | 2 | 639.8 | 7.3 |
| 2 2 −5 | 2.1758 | 41.47 | 2 | 320.3 | 1.8 |
| −2 1 6 | 2.1592 | 41.80 | 2 | 587.0 | 6.0 |
| 2 −3 4 | 2.1542 | 41.90 | 2 | 521.1 | 4.7 |
| 1 4 −2 | 2.1520 | 41.95 | 2 | 704.1 | 8.6 |
| 0 2 7 | 2.1429 | 42.14 | 2 | 1069.0 | 19.6 |
| 2 3 1 | 2.1258 | 42.49 | 2 | 499.7 | 4.2 |
| 1 4 1 | 2.1127 | 42.77 | 2 | 334.8 | 1.9 |
| 1 0 8 | 2.0895 | 43.27 | 2 | 494.2 | 3.9 |
| 2 −2 6 | 2.0833 | 43.40 | 2 | 684.7 | 7.5 |
| 2 3 2 | 2.0595 | 43.93 | 2 | 571.3 | 5.1 |
| 3 −2 0 | 2.0471 | 44.21 | 2 | 334.6 | 1.7 |
| 2 1 6 | 2.0463 | 44.23 | 2 | 752.4 | 8.7 |
| −2 3 4 | 2.0441 | 44.28 | 2 | 467.6 | 3.4 |
| 2 −3 5 | 2.0377 | 44.42 | 2 | 626.1 | 6.0 |
| 2 0 −7 | 2.0363 | 44.45 | 2 | 452.4 | 3.1 |
| 2 2 −6 | 2.0322 | 44.55 | 2 | 352.1 | 1.9 |
| 2 3 −4 | 2.0271 | 44.67 | 2 | 586.7 | 5.2 |
| 2 2 5 | 2.0074 | 45.13 | 2 | 421.9 | 2.6 |
| −2 2 6 | 1.9994 | 45.32 | 2 | 727.9 | 7.7 |
| 0 0 9 | 1.9806 | 45.77 | 2 | 451.1 | 2.9 |
| 2 0 7 | 1.9783 | 45.83 | 2 | 370.3 | 1.9 |
| −2 4 1 | 1.9724 | 45.98 | 2 | 570.9 | 4.6 |
| 2 −4 3 | 1.9427 | 46.72 | 2 | 518.0 | 3.6 |
| 3 1 3 | 1.9282 | 47.09 | 2 | 373.9 | 1.9 |
| 2 1 7 | 1.8828 | 48.30 | 2 | 646.6 | 5.3 |
| 0 4 5 | 1.8736 | 48.55 | 2 | 400.6 | 2.0 |
| 1 4 4 | 1.8608 | 48.91 | 2 | 519.5 | 3.3 |
| 1 −3 8 | 1.8603 | 48.92 | 2 | 488.8 | 2.9 |
| −2 4 3 | 1.8543 | 49.09 | 2 | 423.8 | 2.2 |
| −1 3 7 | 1.8439 | 49.39 | 2 | 709.4 | 6.0 |
| 2 4 −2 | 1.8333 | 49.69 | 2 | 486.2 | 2.8 |
| 2 4 0 | 1.8329 | 49.70 | 2 | 499.1 | 2.9 |
| 2 4 −3 | 1.8051 | 50.52 | 2 | 508.9 | 2.9 |
| 2 −3 7 | 1.7948 | 50.83 | 2 | 516.1 | 3.0 |
| 0 1 −10 | 1.7886 | 51.02 | 2 | 621.0 | 4.3 |
| −1 5 2 | 1.7849 | 51.13 | 2 | 697.0 | 5.4 |
| 1 −5 4 | 1.7826 | 51.20 | 2 | 763.0 | 6.4 |
| 1 5 −3 | 1.7520 | 52.17 | 2 | 539.6 | 3.1 |
| −2 2 8 | 1.7111 | 53.51 | 2 | 507.0 | 2.6 |
| 2 −5 1 | 1.7099 | 53.55 | 2 | 526.9 | 2.8 |
| 2 −5 0 | 1.7037 | 53.76 | 2 | 507.5 | 2.5 |
| 2 4 3 | 1.7023 | 53.81 | 2 | 519.6 | 2.7 |
| 1 2 9 | 1.6714 | 54.89 | 2 | 577.8 | 3.1 |
| 2 2 −9 | 1.6380 | 56.10 | 2 | 449.4 | 1.8 |
| 4 0 0 | 1.6298 | 56.41 | 2 | 706.9 | 4.4 |
| 4 −1 1 | 1.6232 | 56.66 | 2 | 685.1 | 4.1 |
| 2 2 8 | 1.6180 | 56.86 | 2 | 484.1 | 2.0 |
| 0 2 −11 | 1.5885 | 58.02 | 2 | 894.3 | 6.6 |
| −4 2 1 | 1.5790 | 58.40 | 2 | 626.5 | 3.2 |
| 1 3 −10 | 1.5751 | 58.56 | 2 | 565.7 | 2.6 |
| 0 6 0 | 1.5735 | 58.62 | 2 | 475.2 | 1.8 |
| 0 6 −3 | 1.5652 | 58.96 | 2 | 816.2 | 5.3 |
| 1 4 7 | 1.5613 | 59.12 | 2 | 622.0 | 3.1 |
| 4 1 2 | 1.5447 | 59.82 | 2 | 718.8 | 4.0 |
| 0 4 8 | 1.5364 | 60.18 | 2 | 562.0 | 2.4 |
| 0 5 −8 | 1.5277 | 60.56 | 2 | 544.4 | 2.2 |
| 2 2 −10 | 1.5271 | 60.58 | 2 | 621.9 | 2.9 |
| 4 1 −4 | 1.5135 | 61.19 | 2 | 686.8 | 3.5 |
| 0 4 −10 | 1.5061 | 61.52 | 2 | 977.3 | 7.0 |
| 2 4 −8 | 1.4938 | 62.09 | 2 | 494.0 | 1.7 |
| −4 1 5 | 1.4894 | 62.29 | 2 | 641.3 | 2.9 |
| 0 0 12 | 1.4855 | 62.47 | 2 | 980.5 | 6.8 |
| 4 2 1 | 1.4853 | 62.48 | 2 | 558.6 | 2.2 |
| 0 6 3 | 1.4805 | 62.70 | 2 | 512.5 | 1.8 |
| 2 0 −11 | 1.4686 | 63.27 | 2 | 727.7 | 3.6 |
| 2 1 −11 | 1.4646 | 63.46 | 2 | 595.5 | 2.4 |
| 0 6 −6 | 1.4600 | 63.69 | 2 | 538.7 | 2.0 |
| 4 −2 5 | 1.4542 | 63.97 | 2 | 668.3 | 3.0 |
| 1 6 2 | 1.4509 | 64.14 | 2 | 673.4 | 3.0 |
| 2 −1 11 | 1.4483 | 64.26 | 2 | 779.8 | 4.0 |
| 4 0 −6 | 1.4472 | 64.32 | 2 | 544.9 | 2.0 |
| −1 1 12 | 1.4216 | 65.62 | 2 | 596.0 | 2.2 |
| 2 4 −9 | 1.4209 | 65.66 | 2 | 646.1 | 2.6 |
| 4 2 −5 | 1.4135 | 66.04 | 2 | 615.7 | 2.4 |
| 4 0 6 | 1.4113 | 66.16 | 2 | 714.6 | 3.2 |
| 4 3 −3 | 1.3819 | 67.76 | 2 | 730.9 | 3.2 |
| 4 −1 7 | 1.3673 | 68.58 | 2 | 574.0 | 1.9 |
| −1 5 8 | 1.3612 | 68.93 | 2 | 656.6 | 2.5 |
| 4 −4 4 | 1.3544 | 69.32 | 2 | 627.7 | 2.2 |
| 2 6 1 | 1.3530 | 69.40 | 2 | 577.0 | 1.9 |
| 2 −1 12 | 1.3499 | 69.59 | 2 | 567.5 | 1.8 |
| 1 −7 3 | 1.3435 | 69.97 | 2 | 633.0 | 2.2 |

### Limits

Texture, absorption, anomalous scattering and diffuse scattering are left out. The peaks' angles have no error bar, since PET-MAD's relaxed structure is too far from DFT's for their lines to be compared. No thermal factors or expansion could be calculated for S4, since too many of its interpolated phonons in PET-MAD are imaginary. No neutron scattering length is tabulated for Po in pymatgen, so there is no neutron pattern.
